# Simulated properties of Si3Ge3C10Se2S2N20F20, polymorph S34

The nominal charges in Si3Ge3C10Se2S2N20F20 are Si +4, Ge +4, C +4, Se +4, S +4, N -3 and F -1. A structure search gave the polymorphs and their orderings their names. “The learned potential” is the interatomic potential of that search. Our DFT code, like VASP, is a plane-wave DFT code. These logs supplement a report on the compound, whose other calculations supply the inputs that aren't derived here.

S34, an ordered state, as relaxed in r²SCAN+rVV10 with no U, in fractional coordinates:
P1; a 6.431, b 8.765, c 19.033, α 99.7, β 91.0, γ 92.9
Si 0.842 0.489 0.087
Si 0.324 0.440 0.512
Si 0.269 0.809 0.993
Ge 0.323 0.241 0.218
Ge 0.657 0.572 0.801
Ge 0.800 0.582 0.368
C 0.717 0.702 0.671
C 0.805 0.670 0.734
C 0.317 0.718 0.659
C 0.024 0.686 0.735
C 0.960 0.242 0.304
C 0.120 0.336 0.283
C 0.105 0.717 0.671
C 0.937 0.088 0.278
C 0.505 0.709 0.658
C 0.139 0.696 0.857
Se 0.155 0.543 0.312
Se 0.747 0.312 0.369
S 0.907 0.917 0.249
S 0.907 0.740 0.612
N 0.917 0.066 0.514
N 0.140 0.711 0.921
N 0.477 0.070 0.753
N 0.800 0.108 0.891
N 0.449 0.106 0.562
N 0.273 0.294 0.933
N 0.971 0.066 0.459
N 0.374 0.379 0.913
N 0.350 0.896 0.365
N 0.694 0.062 0.105
N 0.360 0.005 0.575
N 0.787 0.067 0.058
N 0.900 0.288 0.694
N 0.876 0.002 0.867
N 0.493 0.952 0.392
N 0.415 0.757 0.183
N 0.347 0.041 0.786
N 0.297 0.666 0.161
N 0.984 0.182 0.691
N 0.151 0.673 0.792
F 0.999 0.501 0.026
F 0.567 0.598 0.418
F 0.448 0.714 0.018
F 0.300 0.321 0.441
F 0.701 0.658 0.296
F 0.804 0.656 0.128
F 0.563 0.699 0.870
F 0.190 0.376 0.570
F 0.222 0.154 0.136
F 0.518 0.369 0.202
F 0.458 0.446 0.763
F 0.558 0.455 0.537
F 0.632 0.409 0.055
F 0.438 0.092 0.250
F 0.367 0.969 0.979
F 0.814 0.461 0.843
F 0.937 0.393 0.141
F 0.923 0.739 0.425
F 0.114 0.840 0.056
F 0.236 0.597 0.501
Si has 4 N/F at 1.56–1.67 Å; Ge has 3 F at 1.71–1.78 Å; C has 0 to 2 N at 1.21–1.36 Å; C–C contacts of 1.22–1.41 Å; C–S contacts of 1.51–1.73 Å; C–Se contacts of 1.81–1.91 Å; N–N contacts of 1.10 Å; Se–C contacts of 1.81–1.91 Å.
By those neighbours, no two Si share an anion; no two Ge share an anion; the C polyhedra share corners with one another and form isolated groups; no two Se share an anion; no two S share an anion. All the bonds between cations and anions together form isolated groups.

A calculation below may use another cell or other axes, or relax the structure again.

## Charges and bonding of Si3Ge3C10Se2S2N20F20 in polymorph S34

It is one ordered structure, in space group P1.

Bader's analysis divides space at the surfaces across which the electron density has no gradient, so that each nucleus has a basin. The basins were found in the density of all electrons, rebuilt from the projector-augmented waves, with the weights of Yu and Trinkle in critic2. The smooth valence density was then added up in them, since a grid can't resolve the cusps at the nuclei.

The cell has 60 atoms, and these vectors in Å, which fix the axes x, y and z and all fractional coordinates: a₁ = (6.4307, 0.0002, -0.0022); a₂ = (-0.4391, 8.7539, -0.0023); a₃ = (-0.3302, -3.2191, 18.7555). The density is that of r²SCAN+rVV10 in VASP at 600 eV, on a 4×3×2 mesh of k-points, and is tabulated on a grid of 96×128×288 points.

```
       N       E                     dE             d eps       ncg     rms          rms(c)
DAV:   1    -0.512322320842E+03   -0.51232E+03   -0.97692E+00  9664   0.208E+01    0.451E+00
DAV:   2    -0.512244751835E+03    0.77569E-01   -0.70898E-01 10392   0.499E+00    0.350E+00
DAV:   3    -0.512240242474E+03    0.45094E-02   -0.18154E-01 10968   0.228E+00    0.146E+00
DAV:   4    -0.512240260613E+03   -0.18138E-04   -0.29336E-02 10808   0.122E+00    0.343E-01
DAV:   5    -0.512240120865E+03    0.13975E-03   -0.35199E-03 10672   0.434E-01    0.136E-01
DAV:   6    -0.512240012977E+03    0.10789E-03   -0.71781E-04 11168   0.178E-01    0.691E-02
DAV:   7    -0.512239985415E+03    0.27562E-04   -0.31772E-04 10624   0.941E-02    0.560E-02
DAV:   8    -0.512239974586E+03    0.10829E-04   -0.72866E-05  6856   0.492E-02
   1 F= -.51223997E+03 E0= -.51223997E+03  d E =-.688000E-10
```

This is critic2's table, with the atoms in order of atomic number. Volumes are in bohr³, each of 0.14818 Å³. The last column has the valence electrons in each basin, and the columns cp, ncp and mult, which label the sites, aren't used. Nor are Pop and Lap, the sums of the whole density and its Laplacian, which the cusps spoil.

```
* Integrated atomic properties
# Integrable properties 1 to 4
# Id   cp   ncp   Name  Z   mult     Volume            Pop             Lap          electrons
  1    1    1      C    6   --   7.59420709E+01  6.10407641E+00  1.90806206E-01  4.07992816E+00
  2    2    2      C    6   --   8.46184420E+01  6.25699304E+00 -1.02134022E-01  4.26377809E+00
  3    3    3      C    6   --   7.85450366E+01  5.62092329E+00 -6.65188648E-03  3.62471352E+00
  4    4    4      C    6   --   5.81036149E+01  5.46473533E+00  2.08443028E-02  3.45977886E+00
  5    5    5      C    6   --   7.07154124E+01  5.90172252E+00  4.66776306E-02  3.89610104E+00
  6    6    6      C    6   --   8.41431019E+01  6.55392545E+00  1.43364726E-01  4.55814713E+00
  7    7    7      C    6   --   7.22043464E+01  5.97577450E+00  1.62521265E-02  3.97405905E+00
  8    8    8      C    6   --   1.03581706E+02  6.85136678E+00 -1.85355256E-01  4.82694518E+00
  9    9    9      C    6   --   8.98782995E+01  5.62687544E+00 -3.52714441E-02  3.63809737E+00
  10   10   10     C    6   --   4.15472743E+01  4.06916320E+00 -6.87271917E-02  2.07335886E+00
  11   11   11     N    7   --   1.37049243E+02  6.97851034E+00 -5.86194385E-03  4.97527083E+00
  12   12   12     N    7   --   1.39012690E+02  8.73920116E+00  5.43422250E-02  6.72724481E+00
  13   13   13     N    7   --   1.43426936E+02  7.04459089E+00 -1.89565883E-01  4.99125784E+00
  14   14   14     N    7   --   1.51417464E+02  6.98075279E+00 -1.10612639E-01  4.99322573E+00
  15   15   15     N    7   --   1.41997045E+02  6.97052522E+00  1.35322277E-02  4.98155742E+00
  16   16   16     N    7   --   1.53535064E+02  7.00905844E+00  8.12656948E-01  5.02024888E+00
  17   17   17     N    7   --   1.20193156E+02  7.01327670E+00  4.56890268E-02  5.03118365E+00
  18   18   18     N    7   --   1.31803674E+02  6.97465702E+00 -9.80758650E-02  4.97332543E+00
  19   19   19     N    7   --   1.26414477E+02  7.01443448E+00 -6.07689144E-02  5.03254626E+00
  20   20   20     N    7   --   1.28509610E+02  7.03891566E+00 -9.05197275E-02  5.05272103E+00
  21   21   21     N    7   --   1.43621538E+02  6.99509143E+00  2.56247796E-02  5.01976704E+00
  22   22   22     N    7   --   1.38199723E+02  6.91197649E+00  1.01313738E-01  4.94167255E+00
  23   23   23     N    7   --   1.47243418E+02  7.02385216E+00 -7.17447368E-02  5.01910572E+00
  24   24   24     N    7   --   1.43493916E+02  7.03235048E+00 -3.26799889E-03  5.00689921E+00
  25   25   25     N    7   --   1.30699014E+02  6.99360499E+00 -2.79103587E-02  4.97036354E+00
  26   26   26     N    7   --   1.19080017E+02  6.98909566E+00 -9.13040326E-02  4.96396952E+00
  27   27   27     N    7   --   1.41992713E+02  6.99926501E+00 -6.87712831E-02  5.01285948E+00
  28   28   28     N    7   --   1.18717007E+02  7.00820422E+00 -1.48931287E-02  5.03557219E+00
  29   29   29     N    7   --   1.57120320E+02  6.96419029E+00  4.07444866E-03  4.97916658E+00
  30   30   30     N    7   --   1.11409473E+02  8.49112057E+00 -2.18083542E-02  6.49584155E+00
  31   31   31     F    9   --   1.40455843E+02  9.84786955E+00 -9.93862740E-02  7.82733493E+00
  32   32   32     F    9   --   1.15487415E+02  9.66466073E+00  1.40662952E-01  7.74167171E+00
  33   33   33     F    9   --   1.33272812E+02  9.88567609E+00  4.37346231E-02  7.83326667E+00
  34   34   34     F    9   --   1.18790096E+02  1.00190134E+01 -1.75394964E-01  7.84192990E+00
  35   35   35     F    9   --   1.14467449E+02  9.75032285E+00 -3.86889520E-03  7.72591218E+00
  36   36   36     F    9   --   1.20804232E+02  9.93731750E+00 -9.29065032E-02  7.82968315E+00
  37   37   37     F    9   --   1.27653690E+02  9.67556074E+00 -5.44845019E-02  7.71540141E+00
  38   38   38     F    9   --   1.35822659E+02  1.00050536E+01  1.09249690E-01  7.83466116E+00
  39   39   39     F    9   --   1.36183538E+02  9.63911280E+00 -5.96907021E-01  7.68878380E+00
  40   40   40     F    9   --   1.20866445E+02  9.71557692E+00  4.34539429E-01  7.70346112E+00
  41   41   41     F    9   --   1.41362339E+02  9.89596730E+00  1.68452417E-01  7.69791482E+00
  42   42   42     F    9   --   1.34233245E+02  9.80288407E+00  3.04633038E-01  7.83728629E+00
  43   43   43     F    9   --   1.41768167E+02  9.79431840E+00 -1.12372138E-01  7.82295821E+00
  44   44   44     F    9   --   1.16587338E+02  9.87120594E+00  5.68707263E-01  7.71413079E+00
  45   45   45     F    9   --   1.43271134E+02  9.96266636E+00  1.44206934E-03  7.83263224E+00
  46   46   46     F    9   --   1.39340578E+02  9.73065022E+00  1.46193468E-01  7.70323865E+00
  47   47   47     F    9   --   1.20152016E+02  9.81659482E+00 -2.51798160E-01  7.83816483E+00
  48   48   48     F    9   --   1.24680774E+02  9.63253462E+00 -2.89369542E-01  7.70885609E+00
  49   49   49     F    9   --   1.25338365E+02  9.84863706E+00  4.52345509E-02  7.83436758E+00
  50   50   50     F    9   --   1.22290003E+02  9.77286169E+00  1.45415490E-01  7.83605492E+00
  51   51   51     Si   14  --   1.92772600E+01  1.06909456E+01  1.01466837E-01  7.02064179E-01
  52   52   52     Si   14  --   1.90326621E+01  1.04446340E+01 -3.95286303E-01  7.03067156E-01
  53   53   53     Si   14  --   1.98364139E+01  1.06013706E+01  4.18488343E-02  7.34605250E-01
  54   54   54     S    16  --   1.85597756E+02  1.51662828E+01  2.33553873E-01  5.08973307E+00
  55   55   55     S    16  --   1.97837094E+02  1.59104183E+01  1.04396013E-01  5.57437811E+00
  56   56   56     Ge   32  --   6.07226353E+01  3.30482150E+01 -7.15021859E-01  1.16247808E+01
  57   57   57     Ge   32  --   6.05139255E+01  2.86089285E+01 -5.35531045E-03  1.16216567E+01
  58   58   58     Ge   32  --   6.71727752E+01  2.89334763E+01 -5.89355200E-01  1.18996008E+01
  59   59   59     Se   34  --   1.97461389E+02  3.27421413E+01 -7.06597433E-02  5.80480664E+00
  60   60   60     Se   34  --   2.15968213E+02  3.46323179E+01  6.17964431E-01  5.96787865E+00
  61    --   --    ??   --  --   2.41152470E+01  1.09004973E+00  2.27377171E-02  1.09101390E+00
------------------------------------------------------------------------------------------------
  Sum                            7.12457931E+03  6.19735495E+02 -3.94456343E-12  3.58000002E+02
```

critic2 took 12.5 s, reading the grids included, with 16 threads (AMD EPYC).

The basins hold 358.000 of the cell's 358 valence electrons, and fill 1055.75 of its 1055.75 Å³. An atom's charge is the valence count that the calculation gives it, less the electrons N in its basin. Its radius is that of a sphere of the basin's volume.

| Site | Atoms | Fractional position | Valence | N | Charge (e) | Volume (Å³) | Radius (Å) |
| --- | --- | --- | --- | --- | --- | --- | --- |
| Si1 | 1 | 0.842 0.489 0.087 | 4 | 0.702 | +3.298 | 2.86 | 0.88 |
| Si2 | 1 | 0.324 0.440 0.512 | 4 | 0.703 | +3.297 | 2.82 | 0.88 |
| Si3 | 1 | 0.269 0.809 0.993 | 4 | 0.735 | +3.265 | 2.94 | 0.89 |
| Ge1 | 1 | 0.323 0.241 0.218 | 14 | 11.625 | +2.375 | 9.00 | 1.29 |
| Ge2 | 1 | 0.657 0.572 0.801 | 14 | 11.622 | +2.378 | 8.97 | 1.29 |
| Ge3 | 1 | 0.800 0.582 0.368 | 14 | 11.900 | +2.100 | 9.95 | 1.33 |
| C1 | 1 | 0.717 0.702 0.671 | 4 | 4.080 | -0.080 | 11.25 | 1.39 |
| C2 | 1 | 0.805 0.670 0.734 | 4 | 4.264 | -0.264 | 12.54 | 1.44 |
| C3 | 1 | 0.317 0.718 0.659 | 4 | 3.625 | +0.375 | 11.64 | 1.41 |
| C4 | 1 | 0.024 0.686 0.735 | 4 | 3.460 | +0.540 | 8.61 | 1.27 |
| C5 | 1 | 0.960 0.242 0.304 | 4 | 3.896 | +0.104 | 10.48 | 1.36 |
| C6 | 1 | 0.120 0.336 0.283 | 4 | 4.558 | -0.558 | 12.47 | 1.44 |
| C7 | 1 | 0.105 0.717 0.671 | 4 | 3.974 | +0.026 | 10.70 | 1.37 |
| C8 | 1 | 0.937 0.088 0.278 | 4 | 4.827 | -0.827 | 15.35 | 1.54 |
| C9 | 1 | 0.505 0.709 0.658 | 4 | 3.638 | +0.362 | 13.32 | 1.47 |
| C10 | 1 | 0.139 0.696 0.857 | 4 | 2.073 | +1.927 | 6.16 | 1.14 |
| Se1 | 1 | 0.155 0.543 0.312 | 6 | 5.805 | +0.195 | 29.26 | 1.91 |
| Se2 | 1 | 0.747 0.312 0.369 | 6 | 5.968 | +0.032 | 32.00 | 1.97 |
| S1 | 1 | 0.907 0.917 0.249 | 6 | 5.090 | +0.910 | 27.50 | 1.87 |
| S2 | 1 | 0.907 0.740 0.612 | 6 | 5.574 | +0.426 | 29.32 | 1.91 |
| N1 | 1 | 0.917 0.066 0.514 | 5 | 4.975 | +0.025 | 20.31 | 1.69 |
| N2 | 1 | 0.140 0.711 0.921 | 5 | 6.727 | -1.727 | 20.60 | 1.70 |
| N3 | 1 | 0.477 0.070 0.753 | 5 | 4.991 | +0.009 | 21.25 | 1.72 |
| N4 | 1 | 0.800 0.108 0.890 | 5 | 4.993 | +0.007 | 22.44 | 1.75 |
| N5 | 1 | 0.449 0.106 0.562 | 5 | 4.982 | +0.018 | 21.04 | 1.71 |
| N6 | 1 | 0.273 0.294 0.933 | 5 | 5.020 | -0.020 | 22.75 | 1.76 |
| N7 | 1 | 0.971 0.066 0.459 | 5 | 5.031 | -0.031 | 17.81 | 1.62 |
| N8 | 1 | 0.374 0.379 0.913 | 5 | 4.973 | +0.027 | 19.53 | 1.67 |
| N9 | 1 | 0.350 0.896 0.365 | 5 | 5.032 | -0.032 | 18.73 | 1.65 |
| N10 | 1 | 0.694 0.062 0.105 | 5 | 5.053 | -0.053 | 19.04 | 1.66 |
| N11 | 1 | 0.360 0.005 0.575 | 5 | 5.020 | -0.020 | 21.28 | 1.72 |
| N12 | 1 | 0.787 0.067 0.058 | 5 | 4.942 | +0.058 | 20.48 | 1.70 |
| N13 | 1 | 0.900 0.288 0.694 | 5 | 5.019 | -0.019 | 21.82 | 1.73 |
| N14 | 1 | 0.876 0.002 0.867 | 5 | 5.007 | -0.007 | 21.26 | 1.72 |
| N15 | 1 | 0.493 0.952 0.392 | 5 | 4.970 | +0.030 | 19.37 | 1.67 |
| N16 | 1 | 0.415 0.757 0.183 | 5 | 4.964 | +0.036 | 17.65 | 1.62 |
| N17 | 1 | 0.347 0.041 0.786 | 5 | 5.013 | -0.013 | 21.04 | 1.71 |
| N18 | 1 | 0.297 0.666 0.161 | 5 | 5.036 | -0.036 | 17.59 | 1.61 |
| N19 | 1 | 0.984 0.182 0.691 | 5 | 4.979 | +0.021 | 23.28 | 1.77 |
| N20 | 1 | 0.151 0.673 0.792 | 5 | 6.496 | -1.496 | 16.51 | 1.58 |
| F1 | 1 | 0.999 0.501 0.026 | 7 | 7.827 | -0.827 | 20.81 | 1.71 |
| F2 | 1 | 0.567 0.598 0.418 | 7 | 7.742 | -0.742 | 17.11 | 1.60 |
| F3 | 1 | 0.448 0.714 0.018 | 7 | 7.833 | -0.833 | 19.75 | 1.68 |
| F4 | 1 | 0.300 0.321 0.441 | 7 | 7.842 | -0.842 | 17.60 | 1.61 |
| F5 | 1 | 0.701 0.658 0.296 | 7 | 7.726 | -0.726 | 16.96 | 1.59 |
| F6 | 1 | 0.804 0.656 0.128 | 7 | 7.830 | -0.830 | 17.90 | 1.62 |
| F7 | 1 | 0.563 0.699 0.870 | 7 | 7.715 | -0.715 | 18.92 | 1.65 |
| F8 | 1 | 0.190 0.376 0.570 | 7 | 7.835 | -0.835 | 20.13 | 1.69 |
| F9 | 1 | 0.222 0.154 0.136 | 7 | 7.689 | -0.689 | 20.18 | 1.69 |
| F10 | 1 | 0.518 0.369 0.202 | 7 | 7.704 | -0.704 | 17.91 | 1.62 |
| F11 | 1 | 0.458 0.446 0.763 | 7 | 7.698 | -0.698 | 20.95 | 1.71 |
| F12 | 1 | 0.558 0.455 0.537 | 7 | 7.837 | -0.837 | 19.89 | 1.68 |
| F13 | 1 | 0.632 0.409 0.055 | 7 | 7.823 | -0.823 | 21.01 | 1.71 |
| F14 | 1 | 0.438 0.092 0.250 | 7 | 7.714 | -0.714 | 17.28 | 1.60 |
| F15 | 1 | 0.367 0.969 0.979 | 7 | 7.833 | -0.833 | 21.23 | 1.72 |
| F16 | 1 | 0.814 0.461 0.843 | 7 | 7.703 | -0.703 | 20.65 | 1.70 |
| F17 | 1 | 0.937 0.393 0.141 | 7 | 7.838 | -0.838 | 17.80 | 1.62 |
| F18 | 1 | 0.923 0.739 0.425 | 7 | 7.709 | -0.709 | 18.48 | 1.64 |
| F19 | 1 | 0.114 0.840 0.056 | 7 | 7.834 | -0.834 | 18.57 | 1.64 |
| F20 | 1 | 0.236 0.597 0.501 | 7 | 7.836 | -0.836 | 18.12 | 1.63 |

The density also has 1 maxima away from the nuclei, whose 1.09 electrons a cell belong to no atom here. The largest holds 1.09.

For an error bar the charges were found again in r²SCAN with lighter settings: 500 eV, a 2×2×1 mesh, a grid of 80×108×240 points and no rVV10.

```
* Integrated atomic properties
# Integrable properties 1 to 4
# Id   cp   ncp   Name  Z   mult     Volume            Pop             Lap          electrons
  1    1    1      C    6   --   7.66262054E+01  6.11671323E+00  1.26492212E-01  4.11682420E+00
  2    2    2      C    6   --   8.41659920E+01  6.22060388E+00 -4.52785795E-02  4.23302512E+00
  3    3    3      C    6   --   7.85554926E+01  5.62183777E+00  1.82409564E-02  3.63983993E+00
  4    4    4      C    6   --   5.82323996E+01  5.47125932E+00  4.31040832E-02  3.46739517E+00
  5    5    5      C    6   --   7.11522924E+01  5.97884711E+00 -2.78551763E-02  3.92693654E+00
  6    6    6      C    6   --   8.32493494E+01  6.49605165E+00  7.10142595E-02  4.50349431E+00
  7    7    7      C    6   --   7.22633844E+01  5.94782250E+00 -3.58209880E-02  3.96777687E+00
  8    8    8      C    6   --   1.03700967E+02  6.83157302E+00  3.72771997E-02  4.83552544E+00
  9    9    9      C    6   --   9.13013546E+01  5.61504532E+00  9.42381122E-03  3.63394573E+00
  10   10   10     C    6   --   4.19173912E+01  4.08149566E+00  4.98255961E-02  2.08639670E+00
  11   11   11     N    7   --   1.37107576E+02  6.97814539E+00  2.93716187E-02  4.99463151E+00
  12   12   12     N    7   --   1.38936793E+02  8.77968608E+00 -2.63183267E-02  6.72221961E+00
  13   13   13     N    7   --   1.42615065E+02  6.93029385E+00 -2.49628362E-02  4.94162329E+00
  14   14   14     N    7   --   1.50002294E+02  6.87955043E+00 -7.77659918E-02  4.88415252E+00
  15   15   15     N    7   --   1.42231034E+02  6.98522956E+00  8.00786411E-02  4.98962837E+00
  16   16   16     N    7   --   1.53859842E+02  7.05047578E+00  1.32388595E-01  4.99510506E+00
  17   17   17     N    7   --   1.19731225E+02  7.00814136E+00 -6.85566837E-02  5.01121227E+00
  18   18   18     N    7   --   1.32061373E+02  7.28011584E+00 -2.44426443E-02  4.99851900E+00
  19   19   19     N    7   --   1.25572430E+02  6.99131451E+00 -1.04442859E-02  4.96415825E+00
  20   20   20     N    7   --   1.28407095E+02  7.01141217E+00  9.15251185E-03  5.05754737E+00
  21   21   21     N    7   --   1.43715227E+02  6.99876091E+00  4.06986234E-02  5.01189404E+00
  22   22   22     N    7   --   1.38765387E+02  7.05855057E+00  1.88332827E-01  4.93737863E+00
  23   23   23     N    7   --   1.47210111E+02  7.02359349E+00  4.27941323E-02  5.02051066E+00
  24   24   24     N    7   --   1.42693769E+02  7.03921486E+00 -4.79849983E-02  4.94741633E+00
  25   25   25     N    7   --   1.31934119E+02  7.02894705E+00 -8.59880248E-03  5.03840959E+00
  26   26   26     N    7   --   1.18615207E+02  7.02460990E+00 -3.33746783E-01  4.94854548E+00
  27   27   27     N    7   --   1.42701426E+02  7.02005138E+00 -1.36231575E-02  5.06203869E+00
  28   28   28     N    7   --   1.18753824E+02  7.05015948E+00 -4.94027363E-02  5.04968651E+00
  29   29   29     N    7   --   1.57194071E+02  6.96049911E+00  1.37289412E-01  4.97729219E+00
  30   30   30     N    7   --   1.11307371E+02  8.52087140E+00 -8.83292878E-02  6.49058897E+00
  31   31   31     F    9   --   1.40040555E+02  9.91724617E+00  8.56280686E-02  7.82533320E+00
  32   32   32     F    9   --   1.15049836E+02  9.61952030E+00  2.21977700E-02  7.74045009E+00
  33   33   33     F    9   --   1.33200528E+02  9.93089228E+00  6.41791685E-02  7.83180306E+00
  34   34   34     F    9   --   1.18650396E+02  9.91145370E+00 -3.29555797E-01  7.83961945E+00
  35   35   35     F    9   --   1.14410808E+02  1.03460879E+01  1.33001218E-01  7.72459596E+00
  36   36   36     F    9   --   1.21195268E+02  9.78697632E+00  2.13300394E-01  7.82775210E+00
  37   37   37     F    9   --   1.26922728E+02  9.71332044E+00 -2.13474591E-01  7.71320476E+00
  38   38   38     F    9   --   1.34829056E+02  9.77606790E+00  8.23931216E-02  7.83233192E+00
  39   39   39     F    9   --   1.36285605E+02  9.61310034E+00 -2.68894789E-01  7.68738896E+00
  40   40   40     F    9   --   1.20809829E+02  9.60262312E+00  1.60663894E-01  7.70231709E+00
  41   41   41     F    9   --   1.41049777E+02  9.65534755E+00 -5.04018918E-02  7.69711474E+00
  42   42   42     F    9   --   1.33223311E+02  9.90267222E+00  5.97583643E-01  7.83522722E+00
  43   43   43     F    9   --   1.40868922E+02  9.80275442E+00  5.54575922E-02  7.82070058E+00
  44   44   44     F    9   --   1.16913319E+02  1.03420116E+01  3.74915361E-01  7.71418212E+00
  45   45   45     F    9   --   1.42930919E+02  9.76235685E+00 -2.75622280E-01  7.83114751E+00
  46   46   46     F    9   --   1.38565619E+02  9.74796102E+00 -9.42641080E-02  7.70168924E+00
  47   47   47     F    9   --   1.20858207E+02  9.82101616E+00  2.31863695E-01  7.83672107E+00
  48   48   48     F    9   --   1.24588700E+02  9.95960763E+00 -8.32280502E-02  7.70776997E+00
  49   49   49     F    9   --   1.24967539E+02  9.78857612E+00 -9.54355868E-02  7.83281812E+00
  50   50   50     F    9   --   1.21613155E+02  9.77127632E+00  1.59149517E-01  7.83374531E+00
  51   51   51     Si   14  --   1.95122363E+01  1.07550014E+01 -2.85455916E-01  7.09391106E-01
  52   52   52     Si   14  --   1.92595499E+01  1.06643989E+01 -7.06569482E-01  7.10419755E-01
  53   53   53     Si   14  --   2.00406520E+01  1.02550319E+01  2.94048737E-01  7.42809747E-01
  54   54   54     S    16  --   1.85999929E+02  1.50574200E+01  3.40542387E-02  5.10108088E+00
  55   55   55     S    16  --   1.97914273E+02  1.54294054E+01 -2.12797068E-02  5.56687290E+00
  56   56   56     Ge   32  --   6.09760035E+01  2.93962117E+01  9.84812138E-02  1.16317872E+01
  57   57   57     Ge   32  --   6.07080708E+01  2.83114017E+01  3.01354942E-02  1.16298144E+01
  58   58   58     Ge   32  --   6.74233290E+01  2.91825784E+01  1.10762492E-01  1.19032843E+01
  59   59   59     Se   34  --   1.97319741E+02  3.22871562E+01 -2.02257453E-01  5.80484871E+00
  60   60   60     Se   34  --   2.15587866E+02  3.23818081E+01 -1.67039430E-01  5.96823920E+00
  61    --   --    ??   --  --   2.87056089E+00  1.68922844E-01 -2.54133931E-03  1.69212944E-01
  62    --   --    ??   --  --   2.39259973E+01  1.07105447E+00 -7.59245952E-02  1.07204664E+00
  63    --   --    ??   --  --   3.66594930E-01  2.26822537E-04  1.30780703E-03  2.27516073E-04
  64    --   --    ??   --  --   1.12036023E+00  3.43259970E-04 -9.53161364E-03  3.41275494E-04
------------------------------------------------------------------------------------------------
  Sum                            7.12457931E+03  6.13732702E+02  6.40461642E-13  3.58000007E+02
```

critic2 took 9.0 s, reading the grids included, with 16 threads (AMD EPYC).

Then they were found with those settings in the hybrid HSE06.

```
       N       E                     dE             d eps       ncg     rms          rms(c)
DAV:   1    -0.495830755661E+03   -0.49583E+03   -0.38399E+00  2240   0.219E+01    0.346E+00
DAV:   2    -0.495933937123E+03   -0.10318E+00   -0.88297E-01  2136   0.427E+00    0.204E+00
DAV:   3    -0.495939790770E+03   -0.58536E-02   -0.59051E-02  2336   0.103E+00    0.161E+00
DAV:   4    -0.495937847047E+03    0.19437E-02   -0.49800E-03  1468   0.379E-01    0.124E+00
DAV:   5    -0.495936534392E+03    0.13127E-02   -0.23097E-03  1060   0.210E-01    0.938E-01
DAV:   6    -0.495935897069E+03    0.63732E-03   -0.10735E-03   852   0.180E-01    0.710E-01
DAV:   7    -0.495935583637E+03    0.31343E-03   -0.89729E-04   848   0.168E-01    0.537E-01
DAV:   8    -0.495935448645E+03    0.13499E-03   -0.76446E-04   856   0.147E-01    0.406E-01
DAV:   9    -0.495935392008E+03    0.56637E-04   -0.52549E-04   848   0.133E-01    0.309E-01
DAV:  10    -0.495935371356E+03    0.20651E-04   -0.39543E-04   848   0.107E-01    0.234E-01
DAV:  11    -0.495935363596E+03    0.77601E-05   -0.25710E-04   848   0.940E-02    0.178E-01
DAV:  12    -0.495935361173E+03    0.24230E-05   -0.18424E-04   848   0.730E-02    0.135E-01
DAV:  13    -0.495935359534E+03    0.16391E-05   -0.11638E-04   848   0.638E-02    0.104E-01
DAV:  14    -0.495935357966E+03    0.15679E-05   -0.80396E-05   848   0.496E-02
   1 F= -.49593536E+03 E0= -.49593536E+03  d E =-.168586E-15
```

```
* Integrated atomic properties
# Integrable properties 1 to 4
# Id   cp   ncp   Name  Z   mult     Volume            Pop             Lap          electrons
  1    1    1      C    6   --   7.69166703E+01  6.12751955E+00  1.22449155E-01  4.12742312E+00
  2    2    2      C    6   --   8.46234674E+01  6.23991491E+00 -3.17022461E-02  4.25237202E+00
  3    3    3      C    6   --   7.85315283E+01  5.62809833E+00  2.14591655E-02  3.64594803E+00
  4    4    4      C    6   --   5.80904263E+01  5.46544104E+00  2.60254741E-02  3.46155610E+00
  5    5    5      C    6   --   7.17678693E+01  5.99417424E+00 -3.94449110E-02  3.94267768E+00
  6    6    6      C    6   --   8.33683437E+01  6.50302056E+00  6.13622356E-02  4.51071290E+00
  7    7    7      C    6   --   7.26375373E+01  5.96603508E+00 -3.49004174E-02  3.98571617E+00
  8    8    8      C    6   --   1.03246287E+02  6.80958526E+00  7.38367902E-02  4.81348468E+00
  9    9    9      C    6   --   9.12435445E+01  5.61798900E+00  9.07445925E-03  3.63658848E+00
  10   10   10     C    6   --   4.11234429E+01  4.06917302E+00  4.26316684E-02  2.07376053E+00
  11   11   11     N    7   --   1.37192554E+02  6.97866910E+00  1.98391222E-02  4.99583940E+00
  12   12   12     N    7   --   1.39143536E+02  8.77983539E+00 -2.53771039E-02  6.72194904E+00
  13   13   13     N    7   --   1.42577211E+02  6.93191615E+00 -3.21908042E-02  4.94339779E+00
  14   14   14     N    7   --   1.50063531E+02  6.88315949E+00 -6.95789105E-02  4.88727643E+00
  15   15   15     N    7   --   1.42405104E+02  6.98469930E+00  9.49651336E-02  4.98977051E+00
  16   16   16     N    7   --   1.53892803E+02  7.05014868E+00  1.45832708E-01  4.99394456E+00
  17   17   17     N    7   --   1.19709514E+02  7.00675326E+00 -8.07092952E-02  5.01047156E+00
  18   18   18     N    7   --   1.32156382E+02  7.27989834E+00 -2.36008165E-02  4.99769107E+00
  19   19   19     N    7   --   1.25736545E+02  6.98823041E+00 -1.32418807E-02  4.96185838E+00
  20   20   20     N    7   --   1.28634490E+02  7.00954387E+00  2.78856967E-03  5.05545972E+00
  21   21   21     N    7   --   1.43969261E+02  6.99898427E+00  3.88331359E-02  5.01272334E+00
  22   22   22     N    7   --   1.38946058E+02  7.05997223E+00  1.91355117E-01  4.93844070E+00
  23   23   23     N    7   --   1.47454732E+02  7.02348471E+00  5.20963959E-02  5.02059926E+00
  24   24   24     N    7   --   1.42965241E+02  7.04346614E+00 -6.13554266E-02  4.95131576E+00
  25   25   25     N    7   --   1.32167360E+02  7.03232455E+00 -1.22306082E-02  5.04269440E+00
  26   26   26     N    7   --   1.18810617E+02  7.02583497E+00 -3.33925041E-01  4.95058005E+00
  27   27   27     N    7   --   1.42810910E+02  7.01864381E+00 -1.18538320E-02  5.06067837E+00
  28   28   28     N    7   --   1.18998617E+02  7.04821300E+00 -4.44348472E-02  5.04859027E+00
  29   29   29     N    7   --   1.57386484E+02  6.96106637E+00  1.35111304E-01  4.97817914E+00
  30   30   30     N    7   --   1.11684982E+02  8.52512043E+00 -9.14166698E-02  6.49434048E+00
  31   31   31     F    9   --   1.40005328E+02  9.91548314E+00  8.74814663E-02  7.82297561E+00
  32   32   32     F    9   --   1.15224710E+02  9.63170346E+00  3.02395260E-02  7.75249307E+00
  33   33   33     F    9   --   1.33128140E+02  9.92962552E+00  5.73254772E-02  7.82982439E+00
  34   34   34     F    9   --   1.18588333E+02  9.90990095E+00 -3.27247058E-01  7.83847394E+00
  35   35   35     F    9   --   1.14599551E+02  1.03569983E+01  1.63214953E-01  7.73613043E+00
  36   36   36     F    9   --   1.21112787E+02  9.78519216E+00  1.56191614E-01  7.82633210E+00
  37   37   37     F    9   --   1.27091487E+02  9.72171329E+00 -2.09458062E-01  7.72077357E+00
  38   38   38     F    9   --   1.34716036E+02  9.77451480E+00  7.20231558E-02  7.83103844E+00
  39   39   39     F    9   --   1.36546378E+02  9.62240209E+00 -2.78601250E-01  7.69646444E+00
  40   40   40     F    9   --   1.20975228E+02  9.61051091E+00  1.66376089E-01  7.71032588E+00
  41   41   41     F    9   --   1.41204804E+02  9.66416868E+00 -4.00941461E-02  7.70521977E+00
  42   42   42     F    9   --   1.33308234E+02  9.90135589E+00  6.02081652E-01  7.83404496E+00
  43   43   43     F    9   --   1.40774910E+02  9.80080358E+00  4.39153175E-02  7.81822309E+00
  44   44   44     F    9   --   1.16931395E+02  1.03506885E+01  3.58919678E-01  7.72336357E+00
  45   45   45     F    9   --   1.42773307E+02  9.76164998E+00 -2.70331626E-01  7.82933625E+00
  46   46   46     F    9   --   1.38682976E+02  9.75677726E+00 -9.11128482E-02  7.70958841E+00
  47   47   47     F    9   --   1.20617409E+02  9.81895469E+00  2.38382574E-01  7.83471245E+00
  48   48   48     F    9   --   1.24716339E+02  9.96964952E+00 -5.82261344E-02  7.71809495E+00
  49   49   49     F    9   --   1.24795859E+02  9.78725751E+00 -9.15218862E-02  7.83102020E+00
  50   50   50     F    9   --   1.21627112E+02  9.76981030E+00  1.47399942E-01  7.83229277E+00
  51   51   51     Si   14  --   1.95803002E+01  1.07650091E+01 -2.68547569E-01  7.19026617E-01
  52   52   52     Si   14  --   1.93335839E+01  1.06739739E+01 -7.09112409E-01  7.19664916E-01
  53   53   53     Si   14  --   2.01895022E+01  1.02678077E+01  2.92097639E-01  7.55115552E-01
  54   54   54     S    16  --   1.85673595E+02  1.50551533E+01  2.06726119E-03  5.10055675E+00
  55   55   55     S    16  --   1.97185137E+02  1.54133952E+01 -1.86758089E-02  5.55036671E+00
  56   56   56     Ge   32  --   5.98050556E+01  2.93631589E+01  9.89008668E-02  1.15987939E+01
  57   57   57     Ge   32  --   5.96008142E+01  2.82805713E+01  3.98870618E-02  1.15986159E+01
  58   58   58     Ge   32  --   6.59533471E+01  2.91372170E+01  2.26670677E-01  1.18581863E+01
  59   59   59     Se   34  --   1.97876700E+02  3.22979306E+01 -1.74236696E-01  5.81638088E+00
  60   60   60     Se   34  --   2.16129019E+02  3.23890114E+01 -2.90137495E-01  5.97610337E+00
  61    --   --    ??   --  --   2.76817072E+00  1.61189676E-01 -2.53968434E-03  1.61468794E-01
  62    --   --    ??   --  --   2.32960304E+01  1.03748474E+00 -7.87262136E-02  1.03840770E+00
  63    --   --    ??   --  --   3.77972924E-01  2.16396741E-04  1.88206512E-03  2.17630053E-04
  64    --   --    ??   --  --   1.13470893E+00  3.33457025E-04 -8.18575219E-03  3.34213675E-04
------------------------------------------------------------------------------------------------
  Sum                            7.12457931E+03  6.13732529E+02  1.39590249E-12  3.58000007E+02
```

The error bar is the root of the sum of the squares of the two changes in each element's mean. It covers the settings and the choice between these two functionals, and not the choice of how to divide space.

| Element | First run (e) | Lighter settings (e) | HSE06 (e) | ± |
| --- | --- | --- | --- | --- |
| Si | +3.287 | +3.279 | +3.269 | 0.013 |
| Ge | +2.285 | +2.278 | +2.315 | 0.037 |
| Se | +0.114 | +0.113 | +0.104 | 0.010 |
| C | +0.161 | +0.159 | +0.155 | 0.004 |
| S | +0.668 | +0.666 | +0.675 | 0.009 |
| N | -0.161 | -0.152 | -0.153 | 0.009 |
| F | -0.778 | -0.777 | -0.780 | 0.004 |

Hirshfeld's rule divides space otherwise. It shares the density at each point among the atoms in proportion to their free, neutral densities, and usually gives smaller charges. Here it was applied to the smooth valence density of the first run.

```
* Integrated atomic properties
# Integrable properties 1 to 4
# Id   cp   ncp   Name  Z   mult     Volume            Pop             Lap          electrons
  1    1    1      C    6   --   8.23597756E+01  6.03136089E+00  1.10527747E-02  4.00201084E+00
  2    2    2      C    6   --   7.67859660E+01  6.10481921E+00 -4.01767115E-03  4.12794549E+00
  3    3    3      C    6   --   9.27418653E+01  6.02939164E+00  1.04758951E-01  4.03342705E+00
  4    4    4      C    6   --   7.52559209E+01  5.95369325E+00  6.41767662E-01  3.95126631E+00
  5    5    5      C    6   --   7.56885006E+01  6.05699363E+00  4.32037572E-03  4.03593049E+00
  6    6    6      C    6   --   7.41920943E+01  6.07733971E+00  7.11416076E-02  4.07541933E+00
  7    7    7      C    6   --   7.84945814E+01  6.03271344E+00  1.45142396E-02  4.02538839E+00
  8    8    8      C    6   --   9.21051739E+01  5.96513175E+00  1.01874703E-01  3.93055595E+00
  9    9    9      C    6   --   9.78799589E+01  6.03510874E+00  4.04174307E-02  4.04673366E+00
  10   10   10     C    6   --   9.41437783E+01  5.79733438E+00  1.50192487E+00  3.81071279E+00
  11   11   11     N    7   --   1.36349679E+02  7.00313948E+00  1.63865828E-02  4.99995327E+00
  12   12   12     N    7   --   8.62325008E+01  7.22427748E+00 -1.51251398E+00  5.19741163E+00
  13   13   13     N    7   --   1.41028255E+02  7.04819325E+00 -3.53442864E-02  4.99490854E+00
  14   14   14     N    7   --   1.51993134E+02  6.97470509E+00  2.42029200E-02  4.98714872E+00
  15   15   15     N    7   --   1.39733142E+02  6.97860311E+00 -4.38751453E-02  4.98968555E+00
  16   16   16     N    7   --   1.52381245E+02  6.98253767E+00  4.56049920E-02  4.99364740E+00
  17   17   17     N    7   --   1.21213613E+02  6.98743215E+00 -3.04966953E-03  5.00521300E+00
  18   18   18     N    7   --   1.31547468E+02  6.99035286E+00 -2.60196594E-02  4.98917184E+00
  19   19   19     N    7   --   1.24594329E+02  6.97608251E+00 -2.09083126E-02  4.99404054E+00
  20   20   20     N    7   --   1.23893000E+02  6.98055226E+00 -4.85666518E-02  4.99432992E+00
  21   21   21     N    7   --   1.39311396E+02  6.96176501E+00 -4.34990813E-02  4.98640284E+00
  22   22   22     N    7   --   1.35598114E+02  6.95059336E+00  3.82745423E-02  4.98036343E+00
  23   23   23     N    7   --   1.44987242E+02  6.98913086E+00 -6.05144198E-02  4.98443609E+00
  24   24   24     N    7   --   1.37734646E+02  7.01990577E+00 -8.42775539E-02  4.99450709E+00
  25   25   25     N    7   --   1.29777370E+02  7.01761349E+00 -2.04028401E-02  4.99442375E+00
  26   26   26     N    7   --   1.19697259E+02  7.01450795E+00  5.80456564E-02  4.98938396E+00
  27   27   27     N    7   --   1.37977892E+02  6.97828877E+00 -3.76052716E-02  4.99188306E+00
  28   28   28     N    7   --   1.14432838E+02  6.96806162E+00 -6.07685589E-02  4.99534286E+00
  29   29   29     N    7   --   1.54796624E+02  6.97840526E+00 -1.88861769E-04  4.99343434E+00
  30   30   30     N    7   --   7.70685625E+01  7.11068398E+00 -1.31081009E+00  5.10860503E+00
  31   31   31     F    9   --   8.86878721E+01  9.16289992E+00 -2.21097704E+00  7.13183164E+00
  32   32   32     F    9   --   7.99019915E+01  9.17008292E+00 -1.83263064E+00  7.25749550E+00
  33   33   33     F    9   --   8.88861764E+01  9.21322445E+00 -2.16960451E+00  7.15077463E+00
  34   34   34     F    9   --   8.06500480E+01  9.33672770E+00 -2.23907404E+00  7.14980084E+00
  35   35   35     F    9   --   8.13948642E+01  9.26529215E+00 -1.75063299E+00  7.25263558E+00
  36   36   36     F    9   --   8.17839524E+01  9.26274129E+00 -2.19818641E+00  7.14494732E+00
  37   37   37     F    9   --   8.51479746E+01  9.16542308E+00 -1.84326872E+00  7.21793502E+00
  38   38   38     F    9   --   9.09356662E+01  9.32949188E+00 -2.17780969E+00  7.14905539E+00
  39   39   39     F    9   --   9.46427688E+01  9.15638368E+00 -1.65393667E+00  7.21945293E+00
  40   40   40     F    9   --   8.34813410E+01  9.21262377E+00 -1.75605179E+00  7.21379551E+00
  41   41   41     F    9   --   9.91067917E+01  9.40969462E+00 -1.69793114E+00  7.22489684E+00
  42   42   42     F    9   --   9.10858918E+01  9.11812949E+00 -2.19108093E+00  7.14207178E+00
  43   43   43     F    9   --   9.52077107E+01  9.12102481E+00 -2.13256058E+00  7.13917136E+00
  44   44   44     F    9   --   8.23584690E+01  9.37398925E+00 -1.74828755E+00  7.23001426E+00
  45   45   45     F    9   --   9.62654968E+01  9.29168804E+00 -2.14982665E+00  7.15154241E+00
  46   46   46     F    9   --   9.79734346E+01  9.24118019E+00 -1.70513028E+00  7.22673618E+00
  47   47   47     F    9   --   7.92261234E+01  9.13252909E+00 -2.23201066E+00  7.14393200E+00
  48   48   48     F    9   --   8.90922358E+01  9.16376382E+00 -1.67328868E+00  7.25213173E+00
  49   49   49     F    9   --   8.43954550E+01  9.17861232E+00 -2.17076124E+00  7.15434994E+00
  50   50   50     F    9   --   8.39548236E+01  9.08795369E+00 -2.17888364E+00  7.14076190E+00
  51   51   51     Si   14  --   2.05981461E+02  1.34052066E+01  8.59476499E+00  3.45774475E+00
  52   52   52     Si   14  --   1.81945054E+02  1.31915684E+01  8.56412668E+00  3.49064992E+00
  53   53   53     Si   14  --   1.90913232E+02  1.33262285E+01  7.54259329E+00  3.50035136E+00
  54   54   54     S    16  --   2.05284515E+02  1.58422992E+01  3.31290227E-01  5.77536020E+00
  55   55   55     S    16  --   2.00651380E+02  1.61449905E+01  2.02527264E-01  5.82149916E+00
  56   56   56     Ge   32  --   1.82031100E+02  3.48287321E+01  5.03225185E+00  1.33466290E+01
  57   57   57     Ge   32  --   1.86539265E+02  3.03768677E+01  5.02368345E+00  1.33317858E+01
  58   58   58     Ge   32  --   1.71619589E+02  3.05899155E+01  4.81551498E+00  1.34859167E+01
  59   59   59     Se   34  --   1.99676399E+02  3.28190738E+01  1.26586586E-01  5.91936099E+00
  60   60   60     Se   34  --   2.05762306E+02  3.45984375E+01  1.16669293E-01  5.97368828E+00
------------------------------------------------------------------------------------------------
  Sum                            7.12457931E+03  6.19735495E+02  1.07966761E-10  3.58000002E+02
```

critic2 took 15.5 s, reading the grids included, with 16 threads (AMD EPYC).

| Element | Valence | Mean N | Hirshfeld charge (e) | Bader charge (e) |
| --- | --- | --- | --- | --- |
| Si | 4 | 3.483 | +0.517 | +3.287 |
| Ge | 14 | 13.388 | +0.612 | +2.285 |
| Se | 6 | 5.947 | +0.053 | +0.114 |
| C | 4 | 4.004 | -0.004 | +0.161 |
| S | 6 | 5.798 | +0.202 | +0.668 |
| N | 5 | 5.008 | -0.008 | -0.161 |
| F | 7 | 7.185 | -0.185 | -0.778 |

The nominal charges are oxidation states that were assumed with the composition, and not calculated, so they need not be this structure's. Against them the mean Bader charges are Si +3.29 for +4 (82%), Ge +2.28 for +4 (57%), Se +0.11 for +4 (3%), C +0.16 for +4 (4%), S +0.67 for +4 (17%), N -0.16 for -3 (5%) and F -0.78 for -1 (78%).

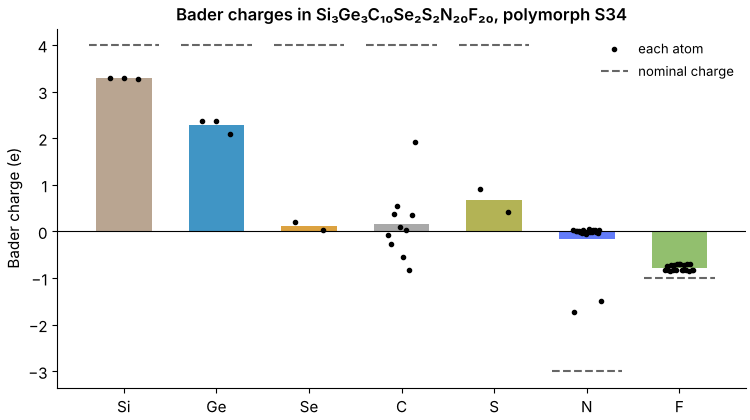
The Bader charge of each atom (dots) and each element's mean (bars), with the assumed nominal charges (dashed).

Neighbours are pairs with no third atom in the sphere that they span, and within 1.2 times either atom's nearest distance, with each distance scaled by the two covalent radii. A contact with under a fifth of the density of the densest one between the same elements is left out, as is one whose line dips twice. Along each pair's straight line the density of all electrons was interpolated, and its least value found. That lies close to the bond critical point of an unbent bond. It is low where closed shells touch, and higher where electrons are shared. Its place divides the distance into two radii.

| Pair | Distance (Å) | In the cell | Least density (e/Å³) | First radius (Å) | Second radius (Å) |
| --- | --- | --- | --- | --- | --- |
| N1–N7 | 1.097 | 1 | 4.813 | 0.55 | 0.55 |
| N6–N8 | 1.097 | 1 | 4.816 | 0.55 | 0.55 |
| N10–N12 | 1.097 | 1 | 4.817 | 0.55 | 0.55 |
| N11–N5 | 1.097 | 1 | 4.815 | 0.55 | 0.55 |
| N13–N19 | 1.097 | 1 | 4.816 | 0.55 | 0.55 |
| N14–N4 | 1.097 | 1 | 4.814 | 0.55 | 0.55 |
| N15–N9 | 1.097 | 1 | 4.815 | 0.55 | 0.55 |
| N16–N18 | 1.097 | 1 | 4.810 | 0.55 | 0.55 |
| N17–N3 | 1.097 | 1 | 4.816 | 0.55 | 0.55 |
| C10–N2 | 1.206 | 1 | 2.926 | 0.41 | 0.80 |
| C10–N20 | 1.210 | 1 | 2.868 | 0.41 | 0.80 |
| C4–N20 | 1.365 | 1 | 2.060 | 0.46 | 0.90 |
| C3–C9 | 1.218 | 1 | 2.785 | 0.77 | 0.45 |
| C5–C8 | 1.353 | 1 | 2.258 | 0.54 | 0.81 |
| C3–C7 | 1.384 | 1 | 2.125 | 0.78 | 0.61 |
| C1–C9 | 1.388 | 1 | 2.127 | 0.61 | 0.78 |
| C1–C2 | 1.393 | 1 | 2.136 | 0.77 | 0.63 |
| C5–C6 | 1.398 | 1 | 2.090 | 0.67 | 0.73 |
| C4–C7 | 1.399 | 1 | 2.154 | 0.74 | 0.66 |
| C2–C4 | 1.409 | 1 | 2.098 | 0.65 | 0.76 |
| C8–S1 | 1.512 | 1 | 1.914 | 0.89 | 0.62 |
| C1–S2 | 1.728 | 1 | 1.451 | 0.86 | 0.86 |
| C7–S2 | 1.732 | 1 | 1.442 | 0.85 | 0.88 |
| C6–Se1 | 1.809 | 1 | 1.255 | 0.90 | 0.90 |
| C5–Se2 | 1.910 | 1 | 1.049 | 0.94 | 0.97 |
| Si1–F13 | 1.559 | 1 | 1.160 | 0.65 | 0.90 |
| Si1–F1 | 1.560 | 1 | 1.154 | 0.66 | 0.90 |
| Si2–F20 | 1.561 | 1 | 1.153 | 0.66 | 0.91 |
| Si2–F12 | 1.561 | 1 | 1.151 | 0.66 | 0.91 |
| Si1–F6 | 1.564 | 1 | 1.139 | 0.66 | 0.91 |
| Si1–F17 | 1.566 | 1 | 1.131 | 0.66 | 0.91 |
| Si2–F8 | 1.567 | 1 | 1.134 | 0.66 | 0.91 |
| Si3–F15 | 1.569 | 1 | 1.124 | 0.66 | 0.91 |
| Si2–F4 | 1.570 | 1 | 1.120 | 0.66 | 0.91 |
| Si3–F19 | 1.570 | 1 | 1.118 | 0.66 | 0.91 |
| Si3–F3 | 1.570 | 1 | 1.117 | 0.66 | 0.91 |
| Ge1–F9 | 1.712 | 1 | 1.092 | 0.82 | 0.89 |
| Ge2–F11 | 1.712 | 1 | 1.090 | 0.82 | 0.89 |
| Ge1–F10 | 1.713 | 1 | 1.084 | 0.82 | 0.89 |
| Ge2–F16 | 1.717 | 1 | 1.076 | 0.82 | 0.89 |
| Ge1–F14 | 1.719 | 1 | 1.069 | 0.83 | 0.89 |
| Ge2–F7 | 1.724 | 1 | 1.052 | 0.83 | 0.90 |
| Ge3–F18 | 1.741 | 1 | 1.015 | 0.84 | 0.91 |
| Ge3–F5 | 1.751 | 1 | 0.983 | 0.84 | 0.91 |
| Ge3–F2 | 1.780 | 1 | 0.921 | 0.85 | 0.93 |
| Si3–N2 | 1.672 | 1 | 1.039 | 0.69 | 0.99 |
| Ge2–C2 | 1.893 | 1 | 0.988 | 0.93 | 0.97 |
| Ge1–C6 | 1.929 | 1 | 0.938 | 0.93 | 1.00 |
| Ge3–Se2 | 2.381 | 1 | 0.604 | 1.10 | 1.29 |
| Ge3–Se1 | 2.553 | 1 | 0.455 | 1.12 | 1.43 |

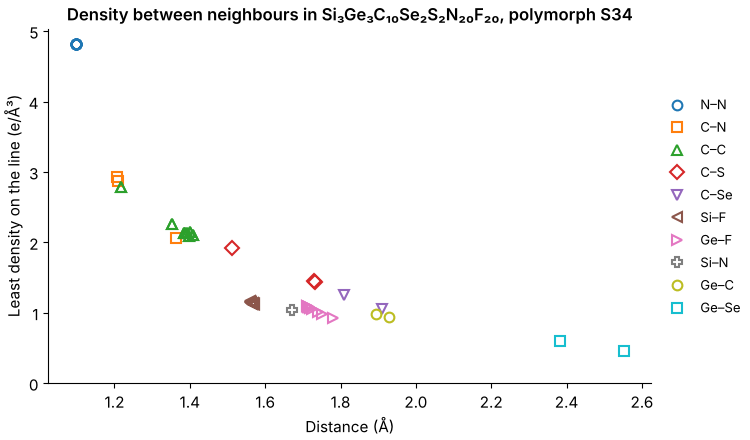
The least electron density on the straight line between each pair of neighbours, against their distance.

This is the density in e/Å³ along the densest contact of each pair of elements, against the share of the way from the first atom to the second.

| Share | N–N, 1.10 Å | C–N, 1.21 Å | C–C, 1.22 Å | C–S, 1.51 Å | C–Se, 1.81 Å | Si–F, 1.56 Å | Ge–F, 1.71 Å | Si–N, 1.67 Å | Ge–C, 1.89 Å | Ge–Se, 2.38 Å |
| --- | --- | --- | --- | --- | --- | --- | --- | --- | --- | --- |
| 0.15 | 23.7 | 17.6 | 17 | 7.91 | 4.08 | 38.9 | 65.7 | 32.8 | 54.3 | 28.2 |
| 0.20 | 9.48 | 6.54 | 6.28 | 3.43 | 2.22 | 16.9 | 32.7 | 13.1 | 23 | 8.55 |
| 0.25 | 6.04 | 3.67 | 3.56 | 2.6 | 1.88 | 6.93 | 14 | 5.03 | 8.79 | 2.81 |
| 0.30 | 5.25 | 3.01 | 2.91 | 2.41 | 1.69 | 2.99 | 5.91 | 2.16 | 3.59 | 1.23 |
| 0.35 | 5.03 | 2.93 | 2.79 | 2.3 | 1.52 | 1.59 | 2.73 | 1.25 | 1.79 | 0.772 |
| 0.40 | 4.92 | 2.99 | 2.8 | 2.19 | 1.38 | 1.19 | 1.54 | 1.04 | 1.19 | 0.637 |
| 0.45 | 4.84 | 3.09 | 2.81 | 2.1 | 1.29 | 1.2 | 1.14 | 1.09 | 1.01 | 0.604 |
| 0.50 | 4.82 | 3.21 | 2.8 | 2.01 | 1.25 | 1.41 | 1.11 | 1.24 | 0.991 | 0.625 |
| 0.55 | 4.84 | 3.36 | 2.8 | 1.94 | 1.29 | 1.79 | 1.3 | 1.47 | 1.05 | 0.698 |
| 0.60 | 4.92 | 3.52 | 2.79 | 1.92 | 1.46 | 2.37 | 1.7 | 1.79 | 1.17 | 0.821 |
| 0.65 | 5.03 | 3.7 | 2.79 | 2.05 | 1.99 | 3.23 | 2.36 | 2.19 | 1.33 | 1.01 |
| 0.70 | 5.25 | 3.95 | 2.91 | 2.84 | 3.7 | 4.49 | 3.41 | 2.69 | 1.52 | 1.37 |
| 0.75 | 6.04 | 4.46 | 3.55 | 6 | 9.2 | 6.29 | 5.03 | 3.26 | 1.73 | 2.46 |
| 0.80 | 9.49 | 6.58 | 6.28 | 16.5 | 25.8 | 8.63 | 7.32 | 3.94 | 2.04 | 7.11 |
| 0.85 | 23.7 | 16.4 | 17 | 46.5 | 66.7 | 11.8 | 10.3 | 5.97 | 3.51 | 27.1 |

The electron localisation function, ELF, is near 1 where electrons pair, 0.5 in a uniform gas, and near 0 between closed shells. It was found from the smooth valence orbitals on a grid of 40×54×120 points, so it is only qualitative near a nucleus, and means nothing inside the cores. These are its values along the same lines.

| Share | N–N | C–N | C–C | C–S | C–Se | Si–F | Ge–F | Si–N | Ge–C | Ge–Se |
| --- | --- | --- | --- | --- | --- | --- | --- | --- | --- | --- |
| 0.25 | 0.51 | 0.50 | 0.42 | 0.66 | 0.75 | 0.28 | 0.02 | 0.47 | 0.06 | 0.17 |
| 0.30 | 0.66 | 0.69 | 0.62 | 0.80 | 0.85 | 0.47 | 0.07 | 0.69 | 0.17 | 0.29 |
| 0.35 | 0.77 | 0.80 | 0.75 | 0.85 | 0.88 | 0.63 | 0.13 | 0.81 | 0.30 | 0.38 |
| 0.40 | 0.83 | 0.85 | 0.81 | 0.87 | 0.89 | 0.72 | 0.20 | 0.87 | 0.44 | 0.52 |
| 0.45 | 0.86 | 0.86 | 0.84 | 0.86 | 0.88 | 0.77 | 0.28 | 0.90 | 0.59 | 0.69 |
| 0.50 | 0.87 | 0.86 | 0.85 | 0.84 | 0.85 | 0.81 | 0.40 | 0.91 | 0.75 | 0.80 |
| 0.55 | 0.86 | 0.85 | 0.84 | 0.80 | 0.81 | 0.82 | 0.56 | 0.91 | 0.86 | 0.85 |
| 0.60 | 0.83 | 0.81 | 0.81 | 0.73 | 0.76 | 0.83 | 0.71 | 0.90 | 0.91 | 0.86 |
| 0.65 | 0.77 | 0.73 | 0.74 | 0.62 | 0.69 | 0.82 | 0.78 | 0.89 | 0.91 | 0.85 |
| 0.70 | 0.65 | 0.60 | 0.62 | 0.46 | 0.60 | 0.78 | 0.78 | 0.85 | 0.87 | 0.83 |
| 0.75 | 0.49 | 0.43 | 0.43 | 0.28 | 0.50 | 0.72 | 0.73 | 0.77 | 0.77 | 0.77 |

| Pair | Mean ELF where the density is least |
| --- | --- |
| N–N | 0.87 |
| C–N | 0.77 |
| C–C | 0.90 |
| C–S | 0.85 |
| C–Se | 0.86 |
| Si–F | 0.75 |
| Ge–F | 0.33 |
| Si–N | 0.88 |
| Ge–C | 0.71 |
| Ge–Se | 0.67 |

Only the outer shell of Si counts in this ELF, which raises it beside that element even where a bond is ionic. A high value there doesn't show covalent bonding.

Its maxima above 0.6 that lie over 0.45 Å from every nucleus mark bonding pairs, lone pairs, or the closed outer shell of an anion or a cation. One this close to a heavy atom can lie inside its core. In a void with almost no density the function is unreliable. This is the highest beside each site.

| Nearest site | ELF | Fractional position | Distance (Å) | Next nearest | Its distance (Å) |
| --- | --- | --- | --- | --- | --- |
| N12 | 0.97 | 0.850 0.074 0.025 | 0.76 | N10 | 1.86 |
| N11 | 0.97 | 0.300 0.944 0.583 | 0.68 | N5 | 1.78 |
| N6 | 0.97 | 0.200 0.241 0.950 | 0.76 | N8 | 1.85 |
| N4 | 0.97 | 0.750 0.167 0.908 | 0.67 | N14 | 1.76 |
| N16 | 0.97 | 0.500 0.815 0.200 | 0.75 | N18 | 1.85 |
| N1 | 0.97 | 0.875 0.074 0.550 | 0.74 | N7 | 1.83 |
| N3 | 0.97 | 0.550 0.093 0.733 | 0.66 | N17 | 1.75 |
| N19 | 0.97 | 0.025 0.111 0.692 | 0.69 | N13 | 1.78 |
| N17 | 0.97 | 0.275 0.019 0.808 | 0.67 | N3 | 1.77 |
| N7 | 0.97 | 0.000 0.074 0.425 | 0.70 | N1 | 1.79 |
| N5 | 0.97 | 0.500 0.167 0.550 | 0.68 | N11 | 1.78 |
| N8 | 0.97 | 0.450 0.426 0.900 | 0.69 | N6 | 1.78 |
| N9 | 0.97 | 0.250 0.870 0.350 | 0.71 | N15 | 1.80 |
| N13 | 0.97 | 0.850 0.352 0.692 | 0.66 | N19 | 1.76 |
| N15 | 0.97 | 0.600 0.981 0.408 | 0.76 | N9 | 1.85 |
| N10 | 0.97 | 0.625 0.056 0.133 | 0.70 | N12 | 1.80 |
| N18 | 0.96 | 0.225 0.611 0.150 | 0.66 | N16 | 1.75 |
| N14 | 0.96 | 0.925 0.926 0.850 | 0.78 | N4 | 1.87 |
| S2 | 0.96 | 0.900 0.815 0.592 | 0.81 | C1 | 2.25 |
| Se2 | 0.95 | 0.625 0.278 0.342 | 0.94 | C5 | 2.30 |
| Se1 | 0.95 | 0.225 0.593 0.283 | 0.87 | C6 | 2.31 |
| S1 | 0.94 | 0.975 0.852 0.267 | 0.84 | C8 | 2.07 |
| C4 | 0.93 | 0.925 0.685 0.742 | 0.65 | C2 | 0.78 |
| C9 | 0.93 | 0.600 0.704 0.667 | 0.63 | C1 | 0.76 |
| C7 | 0.93 | 0.200 0.722 0.658 | 0.66 | C3 | 0.75 |
| C5 | 0.93 | 0.950 0.167 0.292 | 0.66 | C8 | 0.69 |
| C1 | 0.93 | 0.750 0.685 0.700 | 0.64 | C2 | 0.76 |
| C6 | 0.92 | 0.200 0.296 0.258 | 0.76 | Ge1 | 1.18 |
| C2 | 0.91 | 0.750 0.630 0.758 | 0.72 | Ge2 | 1.17 |
| N2 | 0.91 | 0.200 0.759 0.950 | 0.73 | Si3 | 0.95 |
| N20 | 0.91 | 0.250 0.667 0.783 | 0.67 | C10 | 1.57 |
| C3 | 0.89 | 0.400 0.704 0.683 | 0.73 | C9 | 0.84 |
| C10 | 0.88 | 0.100 0.667 0.825 | 0.65 | N20 | 0.72 |
| C8 | 0.87 | 0.875 0.019 0.275 | 0.71 | S1 | 0.98 |
| F18 | 0.86 | 0.000 0.759 0.417 | 0.55 | Ge3 | 2.04 |
| F20 | 0.86 | 0.275 0.630 0.483 | 0.54 | Si2 | 1.88 |
| F9 | 0.86 | 0.275 0.111 0.125 | 0.54 | Ge1 | 1.95 |
| F11 | 0.86 | 0.400 0.444 0.783 | 0.53 | Ge2 | 1.94 |
| F10 | 0.86 | 0.500 0.426 0.217 | 0.55 | Ge1 | 1.94 |
| F16 | 0.86 | 0.775 0.444 0.867 | 0.56 | Ge2 | 1.98 |
| F7 | 0.86 | 0.550 0.667 0.892 | 0.54 | Ge2 | 1.95 |
| F1 | 0.86 | 0.000 0.463 0.000 | 0.56 | Si1 | 1.95 |
| F12 | 0.86 | 0.625 0.481 0.525 | 0.55 | Si2 | 1.95 |
| F14 | 0.86 | 0.425 0.037 0.233 | 0.53 | Ge1 | 2.00 |
| F6 | 0.86 | 0.775 0.704 0.117 | 0.54 | Si1 | 1.94 |
| F8 | 0.86 | 0.225 0.352 0.592 | 0.55 | Si2 | 1.91 |
| F3 | 0.86 | 0.500 0.685 0.000 | 0.52 | Si3 | 1.90 |
| F13 | 0.86 | 0.575 0.370 0.067 | 0.56 | Si1 | 1.96 |
| F5 | 0.86 | 0.625 0.685 0.300 | 0.56 | Ge3 | 2.05 |
| F15 | 0.86 | 0.325 0.019 0.975 | 0.54 | Si3 | 1.94 |
| F2 | 0.86 | 0.575 0.648 0.442 | 0.58 | Ge3 | 2.07 |
| F17 | 0.86 | 0.900 0.389 0.167 | 0.55 | Si1 | 1.92 |
| F19 | 0.86 | 0.125 0.870 0.083 | 0.55 | Si3 | 1.98 |
| F4 | 0.86 | 0.300 0.259 0.442 | 0.54 | Si2 | 1.90 |

VASP averages an electron's electrostatic energy in the smooth density over a small sphere round each nucleus. Between atoms of one element, a lower energy tends to bind the core electrons more tightly. It isn't a core level, which also feels exchange and correlation, and the true shape of the atom's own shells inside its sphere. So calculated core levels can split by more or less. These are VASP's values in eV, with the atoms in order of atomic number.

```
 average (electrostatic) potential at core
       1-122.6110       2-121.6632       3-121.6129       4-122.7501       5-123.1495
       6-123.2098       7-122.2430       8-124.1007       9-121.5112      10-123.8877
      11-127.9931      12-126.4902      13-127.9743      14-127.9158      15-128.1735
      16-127.6865      17-128.0186      18-127.6993      19-128.2070      20-128.0875
      21-128.1687      22-128.0881      23-127.9988      24-127.9267      25-128.1912
      26-128.2362      27-127.9708      28-128.2651      29-127.9819      30-127.1047
      31-123.6227      32-122.0204      33-123.2768      34-123.7710      35-122.4462
      36-123.7522      37-122.7123      38-123.5796      39-123.0023      40-123.2237
      41-122.6067      42-123.6511      43-123.5922      44-123.1128      45-123.2124
      46-122.5226      47-123.7669      48-122.2034      49-123.2869      50-123.6108
      51 -93.6887      52 -93.6876      53 -93.1829      54-146.1352      55-145.3077
      56 -40.8465      57 -40.2939      58 -40.1682      59 -62.8154      60 -62.7270
```

| Site | Energy at the core (eV) | Below the element's mean (eV) | Madelung potential of the Bader charges (V) | Of the nominal charges (V) |
| --- | --- | --- | --- | --- |
| Si1 | -93.689 | +0.17 | -34.98 | -78.36 |
| Si2 | -93.688 | +0.17 | -29.62 | +14.37 |
| Si3 | -93.183 | -0.34 | -35.47 | -102.36 |
| Ge1 | -40.846 | +0.41 | -24.49 | +11.74 |
| Ge2 | -40.294 | -0.14 | -19.13 | -27.53 |
| Ge3 | -40.168 | -0.27 | -18.48 | +38.38 |
| C1 | -122.611 | -0.06 | +8.16 | +91.00 |
| C2 | -121.663 | -1.01 | +11.91 | +64.23 |
| C3 | -121.613 | -1.06 | +4.23 | +78.40 |
| C4 | -122.750 | +0.08 | -4.80 | +47.21 |
| C5 | -123.150 | +0.48 | -6.84 | +94.69 |
| C6 | -123.210 | +0.54 | +6.94 | +82.06 |
| C7 | -122.243 | -0.43 | +7.83 | +83.93 |
| C8 | -124.101 | +1.43 | +6.40 | +65.09 |
| C9 | -121.511 | -1.16 | +4.39 | +81.91 |
| C10 | -123.888 | +1.21 | -28.69 | -81.92 |
| Se1 | -62.815 | +0.04 | -1.39 | +47.74 |
| Se2 | -62.727 | -0.04 | +0.83 | +59.11 |
| S1 | -146.135 | +0.41 | -12.23 | +17.12 |
| S2 | -145.308 | -0.41 | +1.26 | +65.11 |
| N1 | -127.993 | +0.08 | -0.30 | +3.06 |
| N2 | -126.490 | -1.42 | +28.21 | -0.29 |
| N3 | -127.974 | +0.07 | +1.06 | -38.21 |
| N4 | -127.916 | +0.01 | -1.77 | -80.89 |
| N5 | -128.173 | +0.26 | – | -5.44 |
| N6 | -127.686 | -0.22 | -3.11 | -84.46 |
| N7 | -128.019 | +0.11 | -0.64 | +16.80 |
| N8 | -127.699 | -0.21 | -3.16 | -76.79 |
| N9 | -128.207 | +0.30 | -1.96 | +23.81 |
| N10 | -128.088 | +0.18 | -3.35 | -36.10 |
| N11 | -128.169 | +0.26 | +2.00 | +2.02 |
| N12 | -128.088 | +0.18 | -4.79 | -57.59 |
| N13 | -127.999 | +0.09 | +1.66 | -15.09 |
| N14 | -127.927 | +0.02 | -0.18 | -62.90 |
| N15 | -128.191 | +0.28 | -2.57 | +19.62 |
| N16 | -128.236 | +0.33 | -4.18 | -12.35 |
| N17 | -127.971 | +0.06 | +0.91 | -45.09 |
| N18 | -128.265 | +0.36 | -2.50 | -16.27 |
| N19 | -127.982 | +0.07 | +0.88 | -26.96 |
| N20 | -127.105 | -0.80 | +24.34 | +73.26 |
| F1 | -123.623 | +0.47 | +12.49 | -41.51 |
| F2 | -122.020 | -1.13 | +10.50 | +75.23 |
| F3 | -123.277 | +0.13 | +11.84 | -43.94 |
| F4 | -123.771 | +0.62 | +16.00 | +71.50 |
| F5 | -122.446 | -0.70 | +8.49 | +57.12 |
| F6 | -123.752 | +0.60 | +12.35 | -8.03 |
| F7 | -122.712 | -0.44 | +11.54 | -16.38 |
| F8 | -123.580 | +0.43 | +18.03 | +49.65 |
| F9 | -123.002 | -0.15 | +6.62 | +4.20 |
| F10 | -123.224 | +0.08 | +8.19 | +38.81 |
| F11 | -122.607 | -0.54 | +11.92 | +5.61 |
| F12 | -123.651 | +0.50 | +18.40 | +74.15 |
| F13 | -123.592 | +0.44 | +11.86 | -38.60 |
| F14 | -123.113 | -0.04 | +7.58 | +51.94 |
| F15 | -123.212 | +0.06 | +12.43 | -53.67 |
| F16 | -122.523 | -0.63 | +10.44 | -25.41 |
| F17 | -123.767 | +0.62 | +12.65 | +9.64 |
| F18 | -122.203 | -0.95 | +9.59 | +59.57 |
| F19 | -123.287 | +0.14 | +11.55 | -35.60 |
| F20 | -123.611 | +0.46 | +17.78 | +81.89 |

The Madelung potentials are Ewald sums over point charges at the other nuclei. A higher one binds electrons more tightly, but it leaves out the atom's own charge and the shapes of its neighbours, so it need not follow small shifts. Their energy, E = ½ Σ qV, is -6.90 eV per atom with the Bader charges and 29.59 with the nominal ones.

Maxima of the density away from the nuclei hold 0.018 electrons per atom, which are counted for no atom.

